# Simulated properties of CaTi2V4O15, polymorph S12 (part 2 of 2)

The nominal charges in CaTi2V4O15 are Ca +2, Ti +4, V +5 and O -2. A structure search gave the polymorphs and their orderings their names. “The learned potential” is the interatomic potential of that search. PET-MAD and PET-OMat are open learned potentials, and are named wherever they're used. These logs supplement a report on the compound, whose other calculations supply the inputs that aren't derived here.

S12, an ordered state, as relaxed in r²SCAN+rVV10 with no U, in fractional coordinates:
C2; a 15.128, b 5.340, c 9.061, α 90.0, β 121.5, γ 90.0
Ca 2a 0.000 0.389 0.000
Ti 4c 0.074 0.508 0.398
V 4c 0.085 0.974 0.860
V 4c 0.781 0.018 0.337
O 4c 0.850 0.808 0.496
O 4c 0.378 0.551 0.943
O 4c 0.807 0.978 0.171
O 4c 0.181 0.305 0.575
O 2b 0.000 0.533 0.500
O 4c 0.653 0.988 0.265
O 4c 0.003 0.201 0.261
O 4c 0.028 0.680 0.821
Ca has 8 O at 2.37–2.55 Å; Ti has 6 O at 1.79–2.10 Å; V has 4 O at 1.62–1.80 Å.
By those neighbours, no two Ca share an anion; the Ti polyhedra share corners with one another and form isolated groups; the V polyhedra share corners with one another and form isolated groups. All the bonds between cations and anions together form a three-dimensional network.

A calculation below may use another cell or other axes, or relax the structure again.

## Optical transitions of the defects in polymorph S12 of CaTi₂V₄O₁₅

Light moves an electron faster than the atoms can follow. So a defect absorbs at its level's distance from a band plus the energy by which its new charge then relaxes, and emits at that distance less the relaxation of its old one. Each of those relaxation energies needs one charge calculated with the atoms where the other charge had left them.

The supercell of 88 atoms, the settings of VASP's r²SCAN+rVV10, the formation energy and the crystal's chemical potentials are those of the native point defects. There the perfect cell's energy was −942.5266 eV, and HSE06's band edges gave E_v = −1.338 eV and a gap of 3.82 eV.

In such a cell the atoms screen the old charge q′, and only the electrons screen the new one, q. A unit charge's images cost 0.4404 eV with the electronic permittivity (as DFT gave it for the dielectric response, with principal values of 3.77, 4.57 and 4.71) and 0.1080 eV with the static one, so the relaxed atoms hold a charge p = −q′(1 − 0.1080/0.4404). After Gake, Kumagai, Freysoldt and Oba, the correction is then the old charge's own, less 0.4404(q′ + p)², plus 0.4404(q + p)², less (q + p)C + (q − q′)C′. C is the constant by which the sudden change of potential at the far atoms differs from a point charge's, and C′ is the old charge's such constant, from its table. That point charge is put on the atom with the largest share of the orbital, if that is over a quarter, and otherwise on the defect. A transition's error bar has those two constants' scatter and the two states' change with k. Levels in the gap were taken with common defects first. The list needn't be complete, and some of its defects may be rare.

### The V-on-Ti antisite (+1/0)

Among the native defects, the two relaxed states gave these values.

| State | E_defect − E_perfect (eV) | Far atoms' constant (V) | E_corr (eV) | E_f against the pure elements, at E_F = 0 (eV) |
|---|---|---|---|---|
| V-on-Ti antisite at +1 | −0.015 | 0.068 | 0.040 | −0.20 |
| V-on-Ti antisite at 0 | 1.063 | 0.000 | 0.000 | 2.18 |

At charge +1, with the atoms of charge 0, VASP ended with these iterations and levels, in eV.

```
       N       E                     dE             d eps       ncg     rms          rms(c)
...
DAV:   5    -0.942132508490E+03    0.40295E-01   -0.28783E-01   904   0.137E+00    0.900E-01
DAV:   6    -0.942136445241E+03   -0.39368E-02   -0.89141E-02  1000   0.712E-01    0.937E-01
DAV:   7    -0.942135077719E+03    0.13675E-02   -0.24359E-02   920   0.431E-01    0.576E-01
DAV:   8    -0.942134251154E+03    0.82656E-03   -0.14661E-02   904   0.286E-01    0.285E-01
DAV:   9    -0.942133780009E+03    0.47115E-03   -0.38277E-03   848   0.174E-01    0.112E-01
DAV:  10    -0.942133685107E+03    0.94902E-04   -0.94573E-04   600   0.842E-02
   1 F= -.94213369E+03 E0= -.94213369E+03  d E =-.645501E-15

  free  energy   TOTEN  =      -942.13368511 eV
  energy  without entropy=     -942.13368511  energy(sigma->0) =     -942.13368511

 k-point     1 :       0.2300    0.2700   -0.2080
  band No.  band energies     occupation
    323      -0.9627      2.00000
    324      -0.9580      2.00000
    325      -0.9253      2.00000
    326      -0.8441      2.00000
    327      -0.8086      2.00000
    328      -0.7601      2.00000
    329       0.5681      0.00000
    330       0.9938      0.00000
    331       1.0503      0.00000
    332       1.9796      0.00000
    333       2.1453      0.00000
    334       2.1809      0.00000
```

This single point took 3 min of wall time on 16 CPU cores. Its potentials at the atoms were these, and are compared with those of the old charge's relaxed cell. Its atoms are O 1 to 60, Ca 61 to 64, Ti 65 to 71 and V 72 to 88.

```
       1 -78.0947       2 -77.9782       3 -77.6829       4 -78.3743       5 -78.2732
       6 -77.9457       7 -77.7271       8 -78.1394       9 -77.9085      10 -77.7668
      11 -77.8556      12 -77.7952      13 -78.0719      14 -77.8604      15 -77.9395
      16 -78.0795      17 -77.9883      18 -77.8162      19 -78.1828      20 -77.9284
      21 -77.9981      22 -77.6356      23 -78.1924      24 -78.0775      25 -77.9936
      26 -77.8096      27 -77.6820      28 -77.9323      29 -77.8452      30 -77.6907
      31 -77.9394      32 -77.6646      33 -77.7770      34 -78.1215      35 -78.0568
      36 -78.2258      37 -77.7110      38 -78.4100      39 -77.7690      40 -78.0403
      41 -78.1573      42 -77.7017      43 -78.0340      44 -77.9699      45 -77.6783
      46 -78.1934      47 -77.6455      48 -77.6402      49 -78.3706      50 -78.7733
      51 -78.7577      52 -79.3205      53 -78.3910      54 -77.8416      55 -78.0362
      56 -78.6176      57 -77.9238      58 -78.1915      59 -78.0520      60 -78.4714
      61 -50.7707      62 -50.6451      63 -50.5645      64 -50.5981      65 -61.8082
      66 -61.8209      67 -61.6935      68 -61.7698      69 -61.8343      70 -61.7654
      71 -62.2329      72 -58.2008      73 -58.6148      74 -58.5757      75 -58.4291
      76 -58.2204      77 -58.5845      78 -58.2320      79 -58.5371      80 -58.3709
      81 -58.4276      82 -58.1986      83 -58.8347      84 -60.4706      85 -58.3494
      86 -58.5840      87 -58.5637      88 -58.8153
```

Here p = 0.000, and C = 0.064 V with a scatter of 0.030 V, so the correction is 0.000 − 0.4404 × (0.000)² + 0.4404 × (1.000)² − (1.000)(0.064) − (+1)(0.000) = +0.376 eV. Charge +1 then relaxes by (−942.1337 + (0.376)) − (−942.5420 + (0.040)) = 0.75 eV.

At charge 0, with the atoms of charge +1, VASP ended with these iterations and levels, in eV.

```
       N       E                     dE             d eps       ncg     rms          rms(c)
...
DAV:  17    -0.941085803954E+03    0.88375E-03   -0.22015E-02  1848   0.418E-01    0.363E-01
DAV:  18    -0.941085764162E+03    0.39791E-04   -0.15848E-02  1864   0.283E-01    0.346E-01
DAV:  19    -0.941085365575E+03    0.39859E-03   -0.67578E-03  1800   0.212E-01    0.165E-01
DAV:  20    -0.941085236151E+03    0.12942E-03   -0.29699E-03  1624   0.122E-01    0.155E-01
DAV:  21    -0.941085004853E+03    0.23130E-03   -0.18647E-03  1560   0.952E-02    0.763E-02
DAV:  22    -0.941084912100E+03    0.92753E-04   -0.44856E-04   848   0.615E-02
   1 F= -.94108491E+03 E0= -.94108491E+03  d E =-.728723E-12  mag=     1.0000

  free  energy   TOTEN  =      -941.08491210 eV
  energy  without entropy=     -941.08491210  energy(sigma->0) =     -941.08491210

 spin component 1
 k-point     1 :       0.2300    0.2700   -0.2080
  band No.  band energies     occupation
    324      -0.9006      1.00000
    325      -0.8820      1.00000
    326      -0.7531      1.00000
    327      -0.7387      1.00000
    328      -0.6457      1.00000
    329       1.6676      1.00000
    330       2.0309      0.00000
    331       2.0905      0.00000
    332       2.1303      0.00000
    333       2.1511      0.00000
    334       2.1995      0.00000
    335       2.2379      0.00000
 spin component 2
 k-point     1 :       0.2300    0.2700   -0.2080
  band No.  band energies     occupation
    323      -0.9596      1.00000
    324      -0.9121      1.00000
    325      -0.8858      1.00000
    326      -0.7908      1.00000
    327      -0.7593      1.00000
    328      -0.6696      1.00000
    329       2.0554      0.00000
    330       2.1090      0.00000
    331       2.1396      0.00000
    332       2.1803      0.00000
    333       2.2351      0.00000
    334       2.2642      0.00000
```

This single point took 8 min of wall time on 16 CPU cores. Its potentials at the atoms were these, and are compared with those of the old charge's relaxed cell. Its atoms are O 1 to 60, Ca 61 to 64, Ti 65 to 71 and V 72 to 88.

```
       1 -78.0606       2 -77.6763       3 -77.8957       4 -78.2230       5 -77.8929
       6 -78.1288       7 -77.7801       8 -78.3709       9 -77.8929      10 -77.9673
      11 -78.0941      12 -77.8332      13 -78.0058      14 -78.0425      15 -77.6844
      16 -78.0396      17 -77.6329      18 -77.7852      19 -78.3004      20 -78.1868
      21 -78.2745      22 -77.8984      23 -78.4693      24 -77.7020      25 -78.2343
      26 -78.0811      27 -77.9024      28 -78.1352      29 -78.0597      30 -77.9744
      31 -78.1682      32 -77.9095      33 -77.8206      34 -78.3729      35 -78.2665
      36 -77.8403      37 -77.7974      38 -78.1766      39 -77.9595      40 -77.7318
      41 -77.8855      42 -77.9112      43 -78.1275      44 -77.9863      45 -77.9077
      46 -78.1558      47 -77.8771      48 -77.8859      49 -78.2560      50 -77.7024
      51 -77.7018      52 -77.9132      53 -78.1785      54 -77.9754      55 -77.7164
      56 -77.6355      57 -77.8366      58 -78.0827      59 -77.9779      60 -77.5274
      61 -50.5943      62 -50.8072      63 -50.7671      64 -50.6933      65 -61.7974
      66 -61.8104      67 -61.9728      68 -61.8791      69 -61.7748      70 -61.9169
      71 -62.0379      72 -58.4131      73 -58.5568      74 -58.1114      75 -58.6462
      76 -58.4260      77 -58.4609      78 -58.4614      79 -58.7720      80 -58.3182
      81 -58.6327      82 -58.4243      83 -58.2074      84 -57.7254      85 -58.3415
      86 -58.6162      87 -58.1339      88 -58.2368
```

Here p = −0.755, and C = −0.079 V with a scatter of 0.038 V, so the correction is 0.040 − 0.4404 × (0.245)² + 0.4404 × (−0.755)² − (−0.755)(−0.079) − (−1)(0.068) = +0.273 eV. Charge 0 then relaxes by (−941.0849 + (0.273)) − (−941.4638 + (0.000)) = 0.65 eV.

The level is the difference of the two formation energies, 2.18 − (−0.20) = 2.38 eV above the valence band. Between the two relaxed structures the atoms move by ΔQ = √(Σ m Δr²) = 1.28 amu^½ Å, and the furthest by 0.09 Å. ΔQ counts only the supercell's atoms, so the frequency takes the relaxation energies E′ before any correction, 0.408 eV at charge +1 and 0.379 eV at 0. Taking that one coordinate as harmonic, ħω = ħ√(2E′)/ΔQ is then 45.7 and 44.1 meV. The Huang–Rhys factors, the corrected energies over those, are 16.3 and 14.8. An emission band's width is √(8 ln 2) S_g ħω_g √(coth(ħω_e/2kT)/S_e), where g is the state that it ends in and e the one that it starts from.

| The carrier comes from or goes to the | Zero-phonon line (eV) | Absorption (eV) | Emission (eV) | Width at 300 K (eV) |
|---|---|---|---|---|
| conduction band | 3.82 − 2.38 = 1.44 | 1.44 + 0.75 = 2.19 ± 0.04 | 1.44 − 0.65 = 0.79 ± 0.07 | 0.45 |
| valence band | 2.38 | 2.38 + 0.65 = 3.03 ± 0.07 | 2.38 − 0.75 = 1.63 ± 0.04 | 0.55 |

### The V-on-Ti antisite (0/−1)

Among the native defects, the two relaxed states gave these values.

| State | E_defect − E_perfect (eV) | Far atoms' constant (V) | E_corr (eV) | E_f against the pure elements, at E_F = 0 (eV) |
|---|---|---|---|---|
| V-on-Ti antisite at 0 | 1.063 | 0.000 | 0.000 | 2.18 |
| V-on-Ti antisite at −1 | 2.703 | −0.023 | 0.085 | 5.24 |

At charge 0, with the atoms of charge −1, VASP ended with these iterations and levels, in eV.

```
       N       E                     dE             d eps       ncg     rms          rms(c)
...
DAV:  27    -0.941084573550E+03   -0.56444E-03   -0.50454E-03  1328   0.884E-02    0.132E-01
DAV:  28    -0.941084644053E+03   -0.70503E-04   -0.13387E-02  1568   0.128E-01    0.123E-01
DAV:  29    -0.941085090765E+03   -0.44671E-03   -0.34426E-03  1336   0.820E-02    0.888E-02
DAV:  30    -0.941084990815E+03    0.99949E-04   -0.81429E-03  1552   0.993E-02    0.102E-01
DAV:  31    -0.941085234607E+03   -0.24379E-03   -0.47485E-04   872   0.631E-02    0.552E-02
DAV:  32    -0.941085176819E+03    0.57788E-04   -0.12825E-03   936   0.571E-02
   1 F= -.94108518E+03 E0= -.94108518E+03  d E =-.224976E-11  mag=     1.0000

  free  energy   TOTEN  =      -941.08517682 eV
  energy  without entropy=     -941.08517682  energy(sigma->0) =     -941.08517682

 spin component 1
 k-point     1 :       0.2300    0.2700   -0.2080
  band No.  band energies     occupation
    324      -0.9419      1.00000
    325      -0.9221      1.00000
    326      -0.8378      1.00000
    327      -0.8094      1.00000
    328      -0.7554      1.00000
    329       0.3385      1.00000
    330       1.0450      0.00000
    331       1.1804      0.00000
    332       2.1045      0.00000
    333       2.1723      0.00000
    334       2.2582      0.00000
    335       2.2949      0.00000
 spin component 2
 k-point     1 :       0.2300    0.2700   -0.2080
  band No.  band energies     occupation
    323      -0.9635      1.00000
    324      -0.9425      1.00000
    325      -0.9236      1.00000
    326      -0.8377      1.00000
    327      -0.8096      1.00000
    328      -0.7562      1.00000
    329       1.6097      0.00000
    330       1.7322      0.00000
    331       2.1314      0.00000
    332       2.1688      0.00000
    333       2.1971      0.00000
    334       2.2955      0.00000
```

This single point took 9 min of wall time on 16 CPU cores. Its potentials at the atoms were these, and are compared with those of the old charge's relaxed cell. Its atoms are O 1 to 60, Ca 61 to 64, Ti 65 to 71 and V 72 to 88.

```
       1 -78.1221       2 -77.7985       3 -77.6918       4 -78.3221       5 -78.0945
       6 -77.9206       7 -77.7139       8 -78.1503       9 -77.9048      10 -77.7579
      11 -77.8908      12 -77.8092      13 -78.2139      14 -77.8768      15 -77.8369
      16 -78.2072      17 -77.8304      18 -77.8546      19 -78.3318      20 -77.9417
      21 -77.9426      22 -77.6472      23 -78.1667      24 -78.3674      25 -77.7908
      26 -77.8381      27 -77.7039      28 -77.9555      29 -77.8677      30 -77.7207
      31 -77.9396      32 -77.7155      33 -77.7743      34 -78.1501      35 -77.9852
      36 -78.1059      37 -77.6763      38 -78.3727      39 -77.7681      40 -77.9596
      41 -77.9997      42 -77.7166      43 -78.0047      44 -78.0054      45 -77.6733
      46 -78.1311      47 -77.6589      48 -77.6653      49 -78.2674      50 -78.4612
      51 -78.3221      52 -78.5057      53 -78.3130      54 -77.8136      55 -77.8866
      56 -78.2868      57 -77.9399      58 -78.1604      59 -78.0444      60 -78.0936
      61 -50.7513      62 -50.6335      63 -50.6021      64 -50.5922      65 -61.7541
      66 -61.8796      67 -61.7108      68 -61.7887      69 -61.7896      70 -61.7430
      71 -62.0253      72 -58.2105      73 -58.6115      74 -58.4125      75 -58.4171
      76 -58.2364      77 -58.7520      78 -58.2666      79 -58.4487      80 -58.4077
      81 -58.4268      82 -58.2067      83 -58.6979      84 -58.9659      85 -58.3355
      86 -58.5231      87 -58.3635      88 -58.6163
```

Here p = 0.755, and C = 0.078 V with a scatter of 0.040 V, so the correction is 0.085 − 0.4404 × (−0.245)² + 0.4404 × (0.755)² − (0.755)(0.078) − (+1)(−0.023) = +0.273 eV. Charge 0 then relaxes by (−941.0852 + (0.273)) − (−941.4638 + (0.000)) = 0.65 eV.

At charge −1, with the atoms of charge 0, VASP ended with these iterations and levels, in eV.

```
       N       E                     dE             d eps       ncg     rms          rms(c)
...
DAV:  20    -0.939528401910E+03   -0.85638E-03   -0.65367E-03  1760   0.189E-01    0.291E-01
DAV:  21    -0.939529091452E+03   -0.68954E-03   -0.70958E-03  1712   0.168E-01    0.238E-01
DAV:  22    -0.939529712551E+03   -0.62110E-03   -0.51192E-03  1664   0.139E-01    0.205E-01
DAV:  23    -0.939530272112E+03   -0.55956E-03   -0.12011E-02  1720   0.210E-01    0.163E-01
DAV:  24    -0.939530628932E+03   -0.35682E-03   -0.34135E-03  1680   0.119E-01    0.146E-01
DAV:  25    -0.939530728365E+03   -0.99433E-04   -0.15942E-03  1424   0.874E-02
   1 F= -.93953073E+03 E0= -.93953073E+03  d E =-.517607E-09  mag=     2.0000

  free  energy   TOTEN  =      -939.53072836 eV
  energy  without entropy=     -939.53072836  energy(sigma->0) =     -939.53072836

 spin component 1
 k-point     1 :       0.2300    0.2700   -0.2080
  band No.  band energies     occupation
    325      -0.8780      1.00000
    326      -0.8271      1.00000
    327      -0.7793      1.00000
    328      -0.7162      1.00000
    329       1.4292      1.00000
    330       1.9937      1.00000
    331       2.1581      0.00000
    332       2.1908      0.00000
    333       2.2230      0.00000
    334       2.2430      0.00000
    335       2.2888      0.00000
    336       2.3228      0.00000
 spin component 2
 k-point     1 :       0.2300    0.2700   -0.2080
  band No.  band energies     occupation
    323      -0.9555      1.00000
    324      -0.9394      1.00000
    325      -0.8956      1.00000
    326      -0.8461      1.00000
    327      -0.8226      1.00000
    328      -0.7456      1.00000
    329       2.1881      0.00000
    330       2.2261      0.00000
    331       2.2625      0.00000
    332       2.2984      0.00000
    333       2.3661      0.00000
    334       2.4129      0.00000
```

This single point took 6 min of wall time on 16 CPU cores. Its potentials at the atoms were these, and are compared with those of the old charge's relaxed cell. Its atoms are O 1 to 60, Ca 61 to 64, Ti 65 to 71 and V 72 to 88.

```
       1 -77.9949       2 -77.7347       3 -77.8657       4 -78.1878       5 -77.9555
       6 -78.0992       7 -77.7187       8 -78.3506       9 -77.8197      10 -77.9238
      11 -78.0061      12 -77.7745      13 -77.9993      14 -78.0275      15 -77.7171
      16 -78.0402      17 -77.6396      18 -77.7531      19 -78.2471      20 -78.1266
      21 -78.0925      22 -77.7775      23 -78.3409      24 -77.7236      25 -77.9274
      26 -78.0235      27 -77.8837      28 -78.1133      29 -78.0331      30 -77.8835
      31 -78.1283      32 -77.8375      33 -77.7434      34 -78.3387      35 -78.1006
      36 -77.8632      37 -77.7398      38 -78.1678      39 -77.9265      40 -77.7020
      41 -77.9269      42 -77.8717      43 -78.0154      44 -77.9473      45 -77.8298
      46 -77.9611      47 -77.8407      48 -77.8624      49 -78.2058      50 -77.8403
      51 -77.8690      52 -77.7411      53 -78.1768      54 -77.8235      55 -77.7553
      56 -77.7952      57 -77.7380      58 -77.9330      59 -77.8718      60 -77.7024
      61 -50.6729      62 -50.7583      63 -50.7654      64 -50.7238      65 -61.7444
      66 -61.7272      67 -61.7862      68 -61.8174      69 -61.7099      70 -61.7963
      71 -61.4781      72 -58.3827      73 -58.3929      74 -58.1037      75 -58.5830
      76 -58.3787      77 -58.4081      78 -58.3725      79 -58.5296      80 -58.2581
      81 -58.5798      82 -58.3628      83 -58.1946      84 -57.2315      85 -58.2236
      86 -58.4007      87 -58.1975      88 -58.2970
```

Here p = 0.000, and C = −0.148 V with a scatter of 0.059 V, so the correction is 0.000 − 0.4404 × (0.000)² + 0.4404 × (−1.000)² − (−1.000)(−0.148) − (−1)(0.000) = +0.292 eV. Charge −1 then relaxes by (−939.5307 + (0.292)) − (−939.8234 + (0.085)) = 0.50 eV.

The level is the difference of the two formation energies, 5.24 − (2.18) = 3.06 eV above the valence band. Between the two relaxed structures the atoms move by ΔQ = √(Σ m Δr²) = 1.64 amu^½ Å, and the furthest by 0.13 Å. ΔQ counts only the supercell's atoms, so the frequency takes the relaxation energies E′ before any correction, 0.379 eV at charge 0 and 0.293 eV at −1. Taking that one coordinate as harmonic, ħω = ħ√(2E′)/ΔQ is then 34.3 and 30.2 meV. The Huang–Rhys factors, the corrected energies over those, are 19.0 and 16.6. An emission band's width is √(8 ln 2) S_g ħω_g √(coth(ħω_e/2kT)/S_e), where g is the state that it ends in and e the one that it starts from.

| The carrier comes from or goes to the | Zero-phonon line (eV) | Absorption (eV) | Emission (eV) | Width at 300 K (eV) |
|---|---|---|---|---|
| conduction band | 3.82 − 3.06 = 0.76 | 0.76 + 0.65 = 1.41 ± 0.04 | 0.76 − 0.50 = 0.26 ± 0.06 | 0.35 |
| valence band | 3.06 | 3.06 + 0.50 = 3.56 ± 0.06 | 3.06 − 0.65 = 2.41 ± 0.04 | 0.52 |

### The O interstitial (0/−1)

Among the native defects, the two relaxed states gave these values.

| State | E_defect − E_perfect (eV) | Far atoms' constant (V) | E_corr (eV) | E_f against the pure elements, at E_F = 0 (eV) |
|---|---|---|---|---|
| O interstitial at 0 | −4.808 | 0.000 | 0.000 | 0.87 |
| O interstitial at −1 | −3.131 | −0.071 | 0.037 | 3.92 |

At charge 0, with the atoms of charge −1, VASP ended with these iterations and levels, in eV.

```
       N       E                     dE             d eps       ncg     rms          rms(c)
...
DAV:   9    -0.944626890436E+03    0.49860E-03   -0.11621E-01   960   0.695E-01    0.884E-01
DAV:  10    -0.944622390727E+03    0.44997E-02   -0.32465E-02   928   0.437E-01    0.493E-01
DAV:  11    -0.944621945089E+03    0.44564E-03   -0.14497E-02   888   0.286E-01    0.303E-01
DAV:  12    -0.944622055141E+03   -0.11005E-03   -0.57852E-03   872   0.168E-01    0.149E-01
DAV:  13    -0.944622302746E+03   -0.24760E-03   -0.34231E-03   816   0.127E-01    0.184E-01
DAV:  14    -0.944622334990E+03   -0.32245E-04   -0.12959E-03   552   0.888E-02
   1 F= -.94462233E+03 E0= -.94462195E+03  d E =-.766706E-03

  free  energy   TOTEN  =      -944.62233499 eV
  energy  without entropy=     -944.62156828  energy(sigma->0) =     -944.62195164

 k-point     1 :       0.2300    0.2700   -0.2080
  band No.  band energies     occupation
    326      -0.9051      2.00000
    327      -0.8959      2.00000
    328      -0.8308      2.00000
    329      -0.7996      2.00000
    330      -0.7852      2.00000
    331      -0.7177      1.99070
    332      -0.6442      0.00930
    333       2.1306      0.00000
    334       2.2261      0.00000
    335       2.2643      0.00000
    336       2.2978      0.00000
    337       2.3295      0.00000
```

This single point took 3 min of wall time on 16 CPU cores. Its potentials at the atoms were these, and are compared with those of the old charge's relaxed cell. Its atoms are O 1 to 61, Ca 62 to 65, Ti 66 to 73 and V 74 to 89.

```
       1 -78.0035       2 -77.6643       3 -77.6137       4 -78.1521       5 -78.1363
       6 -77.9987       7 -77.7768       8 -78.1660       9 -77.7618      10 -77.8078
      11 -77.9439      12 -78.1125      13 -77.9123      14 -77.9027      15 -77.7217
      16 -78.0240      17 -77.6509      18 -77.6605      19 -78.2845      20 -78.0162
      21 -77.9315      22 -77.6667      23 -78.1598      24 -77.7821      25 -77.7889
      26 -77.9452      27 -77.6957      28 -78.0087      29 -77.8702      30 -77.8623
      31 -78.0054      32 -77.9576      33 -78.8324      34 -78.2818      35 -77.9522
      36 -77.9548      37 -77.6674      38 -78.1394      39 -77.8118      40 -77.7894
      41 -77.8519      42 -77.6838      43 -78.0127      44 -77.8716      45 -77.8060
      46 -77.8921      47 -77.7216      48 -77.6547      49 -78.1430      50 -77.9762
      51 -78.0111      52 -77.7059      53 -78.7409      54 -77.7623      55 -77.9408
      56 -77.8617      57 -77.7598      58 -77.9945      59 -78.0025      60 -77.6698
      61 -79.0697      62 -50.5194      63 -50.5427      64 -50.6473      65 -50.6053
      66 -61.7568      67 -61.8186      68 -61.7458      69 -61.8038      70 -61.7142
      71 -61.7053      72 -61.7211      73 -61.8069      74 -58.2199      75 -58.4558
      76 -58.1982      77 -58.4818      78 -58.1719      79 -58.4387      80 -58.3785
      81 -58.4214      82 -58.2130      83 -58.5055      84 -58.2651      85 -58.4525
      86 -58.9716      87 -58.4109      88 -58.1957      89 -58.5492
```

Here p = 0.755, and C = 0.098 V with a scatter of 0.049 V, so the correction is 0.037 − 0.4404 × (−0.245)² + 0.4404 × (0.755)² − (0.755)(0.098) − (+1)(−0.071) = +0.258 eV. Charge 0 then relaxes by (−944.6219 + (0.258)) − (−947.3342 + (0.000)) = 2.97 eV.

At charge −1, with the atoms of charge 0, VASP ended with these iterations and levels, in eV.

```
       N       E                     dE             d eps       ncg     rms          rms(c)
...
DAV:  18    -0.945175600205E+03    0.93049E-02   -0.24517E-01  1824   0.104E+00    0.542E-01
DAV:  19    -0.945178721116E+03   -0.31209E-02   -0.57586E-02  1808   0.575E-01    0.594E-01
DAV:  20    -0.945175762031E+03    0.29591E-02   -0.14902E-02  1856   0.302E-01    0.335E-01
DAV:  21    -0.945174857276E+03    0.90476E-03   -0.11316E-02  1664   0.212E-01    0.150E-01
DAV:  22    -0.945174772666E+03    0.84610E-04   -0.21355E-03  1656   0.109E-01    0.847E-02
DAV:  23    -0.945174711209E+03    0.61458E-04   -0.50654E-04   904   0.685E-02
   1 F= -.94517471E+03 E0= -.94517470E+03  d E =-.294222E-04  mag=     1.0000

  free  energy   TOTEN  =      -945.17471121 eV
  energy  without entropy=     -945.17468179  energy(sigma->0) =     -945.17469650

 spin component 1
 k-point     1 :       0.2300    0.2700   -0.2080
  band No.  band energies     occupation
    327      -0.7873      1.00000
    328      -0.7650      1.00000
    329      -0.7102      1.00000
    330      -0.6684      1.00000
    331       0.3365      1.00000
    332       2.1731      0.99972
    333       2.2707      0.00028
    334       2.3069      0.00000
    335       2.3363      0.00000
    336       2.3517      0.00000
    337       2.3678      0.00000
    338       2.4469      0.00000
 spin component 2
 k-point     1 :       0.2300    0.2700   -0.2080
  band No.  band energies     occupation
    326      -0.8212      1.00000
    327      -0.8010      1.00000
    328      -0.7784      1.00000
    329      -0.7223      1.00000
    330      -0.6805      1.00000
    331       0.3384      1.00000
    332       2.3148      0.00000
    333       2.3425      0.00000
    334       2.3715      0.00000
    335       2.4172      0.00000
    336       2.4282      0.00000
    337       2.4565      0.00000
```

This single point took 5 min of wall time on 16 CPU cores. Its potentials at the atoms were these, and are compared with those of the old charge's relaxed cell. Its atoms are O 1 to 61, Ca 62 to 65, Ti 66 to 73 and V 74 to 89.

```
       1 -77.9403       2 -77.7260       3 -77.7225       4 -78.1940       5 -77.9638
       6 -77.9434       7 -77.6209       8 -78.2254       9 -77.7598      10 -77.7896
      11 -77.8966      12 -77.7906      13 -77.9488      14 -77.8564      15 -77.7302
      16 -77.9332      17 -77.7069      18 -77.7001      19 -78.1893      20 -77.9757
      21 -77.9463      22 -77.5715      23 -78.2083      24 -77.7688      25 -77.7739
      26 -77.9316      27 -77.6862      28 -77.8081      29 -77.8932      30 -77.7348
      31 -77.8254      32 -77.7075      33 -77.7284      34 -77.9411      35 -77.9714
      36 -77.9713      37 -77.6013      38 -78.1747      39 -77.6236      40 -77.7486
      41 -77.9186      42 -77.7370      43 -77.9255      44 -77.8674      45 -77.7936
      46 -77.9672      47 -78.6690      48 -77.6816      49 -78.2107      50 -77.9721
      51 -77.9645      52 -77.6348      53 -78.2090      54 -77.7690      55 -77.7743
      56 -77.8942      57 -77.7349      58 -77.9327      59 -77.9203      60 -77.7705
      61 -78.5472      62 -50.6090      63 -50.6282      64 -50.5748      65 -50.6925
      66 -61.6176      67 -61.5999      68 -61.5005      69 -61.5425      70 -61.5846
      71 -61.5463      72 -61.6062      73 -61.6047      74 -58.1946      75 -58.3703
      76 -58.2257      77 -58.3713      78 -58.2454      79 -58.3611      80 -58.2206
      81 -58.4006      82 -58.2077      83 -58.1815      84 -58.2944      85 -58.4073
      86 -58.2476      87 -58.3639      88 -58.2493      89 -58.3880
```

Here p = 0.000, and C = −0.194 V with a scatter of 0.064 V, so the correction is 0.000 − 0.4404 × (0.000)² + 0.4404 × (−1.000)² − (−1.000)(−0.194) − (−1)(0.000) = +0.246 eV. Charge −1 then relaxes by (−945.1747 + (0.246)) − (−945.6575 + (0.037)) = 0.69 eV. At these atoms the electron is spread widely enough to count as a band's, so the defect's own relaxation energy may be larger than this.

The level is the difference of the two formation energies, 3.92 − (0.87) = 3.05 eV above the valence band. Charge −1 is never the lowest, so it is metastable. No band shape: the two structures differ by up to 3.7 Å, by a rebuilding or a change of site, so absorption and emission needn't belong to one cycle. A carrier spread out at the other charge's atoms, so the marked energies may be only bounds, with no band shape.

| The carrier comes from or goes to the | Zero-phonon line (eV) | Absorption (eV) | Emission (eV) | Width at 300 K (eV) |
|---|---|---|---|---|
| conduction band | 3.82 − 3.05 = 0.77 | 0.77 + 2.97 = 3.74 ± 0.06 | 0.77 − 0.69 = 0.08 ± 0.07 or less |  |
| valence band | 3.05 | 3.05 + 0.69 = 3.74 ± 0.07 or more | 3.05 − 2.97 = 0.08 ± 0.06 |  |

### The O interstitial (−1/−2)

Among the native defects, the two relaxed states gave these values.

| State | E_defect − E_perfect (eV) | Far atoms' constant (V) | E_corr (eV) | E_f against the pure elements, at E_F = 0 (eV) |
|---|---|---|---|---|
| O interstitial at −1 | −3.131 | −0.071 | 0.037 | 3.92 |
| O interstitial at −2 | −2.145 | −0.123 | 0.185 | 6.39 |

At charge −1, with the atoms of charge −2, VASP ended with these iterations and levels, in eV.

```
       N       E                     dE             d eps       ncg     rms          rms(c)
...
DAV:  16    -0.944448093346E+03    0.25230E-01   -0.25070E-01  1840   0.102E+00    0.106E+00
DAV:  17    -0.944444007709E+03    0.40856E-02   -0.83132E-02  1840   0.649E-01    0.518E-01
DAV:  18    -0.944444151982E+03   -0.14427E-03   -0.20042E-02  1864   0.368E-01    0.252E-01
DAV:  19    -0.944444714260E+03   -0.56228E-03   -0.73273E-03  1760   0.217E-01    0.179E-01
DAV:  20    -0.944444869440E+03   -0.15518E-03   -0.34651E-03  1640   0.137E-01    0.167E-01
DAV:  21    -0.944444761535E+03    0.10790E-03   -0.13116E-03  1432   0.877E-02
   1 F= -.94444476E+03 E0= -.94444476E+03  d E =-.336544E-11  mag=     1.0000

  free  energy   TOTEN  =      -944.44476154 eV
  energy  without entropy=     -944.44476154  energy(sigma->0) =     -944.44476154

 spin component 1
 k-point     1 :       0.2300    0.2700   -0.2080
  band No.  band energies     occupation
    327      -0.8774      1.00000
    328      -0.8530      1.00000
    329      -0.7986      1.00000
    330      -0.7553      1.00000
    331      -0.7454      1.00000
    332      -0.6797      1.00000
    333       2.2276      0.00000
    334       2.2770      0.00000
    335       2.3294      0.00000
    336       2.3486      0.00000
    337       2.3965      0.00000
    338       2.4318      0.00000
 spin component 2
 k-point     1 :       0.2300    0.2700   -0.2080
  band No.  band energies     occupation
    326      -0.8483      1.00000
    327      -0.8146      1.00000
    328      -0.7778      1.00000
    329      -0.7449      1.00000
    330      -0.7394      1.00000
    331      -0.6656      1.00000
    332      -0.4780      0.00000
    333       2.2110      0.00000
    334       2.2679      0.00000
    335       2.3225      0.00000
    336       2.3406      0.00000
    337       2.3893      0.00000
```

This single point took 7 min of wall time on 16 CPU cores. Its potentials at the atoms were these, and are compared with those of the old charge's relaxed cell. Its atoms are O 1 to 61, Ca 62 to 65, Ti 66 to 73 and V 74 to 89.

```
       1 -78.0229       2 -77.6444       3 -77.6191       4 -78.1284       5 -78.0249
       6 -77.9540       7 -77.8483       8 -78.1286       9 -77.7596      10 -77.7081
      11 -77.9780      12 -77.7575      13 -77.7872      14 -77.8414      15 -77.7051
      16 -77.8909      17 -77.6922      18 -77.6695      19 -78.1961      20 -77.9498
      21 -77.8862      22 -77.5594      23 -78.1408      24 -77.7030      25 -77.8202
      26 -77.8242      27 -77.6016      28 -77.9607      29 -77.7666      30 -77.8063
      31 -77.9681      32 -77.8132      33 -78.6729      34 -78.2190      35 -77.9382
      36 -77.9913      37 -77.6296      38 -78.1388      39 -77.7591      40 -77.8742
      41 -77.7967      42 -77.6505      43 -77.8851      44 -77.8056      45 -77.6574
      46 -77.8088      47 -77.5581      48 -77.5743      49 -78.0975      50 -78.0126
      51 -78.0268      52 -77.6695      53 -78.2723      54 -77.7437      55 -77.7778
      56 -77.8821      57 -77.7037      58 -77.9141      59 -78.0161      60 -77.6150
      61 -78.4776      62 -50.5933      63 -50.8279      64 -50.8751      65 -50.4747
      66 -61.6558      67 -61.4915      68 -61.6524      69 -61.6574      70 -61.7357
      71 -61.6847      72 -61.7348      73 -61.6861      74 -58.1176      75 -58.4101
      76 -58.2324      77 -58.4194      78 -58.1465      79 -58.2954      80 -58.3106
      81 -58.4095      82 -58.2221      83 -58.4344      84 -58.1337      85 -58.5184
      86 -58.7409      87 -58.3134      88 -58.1639      89 -58.4542
```

Here p = 1.509, and C = 0.073 V with a scatter of 0.071 V, so the correction is 0.185 − 0.4404 × (−0.491)² + 0.4404 × (0.509)² − (0.509)(0.073) − (+1)(−0.123) = +0.280 eV. Charge −1 then relaxes by (−944.4448 + (0.280)) − (−945.6575 + (0.037)) = 1.46 eV.

At charge −2, with the atoms of charge −1, VASP ended with these iterations and levels, in eV.

```
       N       E                     dE             d eps       ncg     rms          rms(c)
...
DAV:   8    -0.943600429027E+03    0.84044E-02   -0.19133E-01   896   0.690E-01    0.579E-01
DAV:   9    -0.943601829795E+03   -0.14008E-02   -0.34829E-02   904   0.416E-01    0.381E-01
DAV:  10    -0.943601121231E+03    0.70856E-03   -0.14731E-02   904   0.301E-01    0.277E-01
DAV:  11    -0.943601420225E+03   -0.29899E-03   -0.13511E-02   848   0.198E-01    0.198E-01
DAV:  12    -0.943601209672E+03    0.21055E-03   -0.30102E-03   784   0.120E-01    0.151E-01
DAV:  13    -0.943601153479E+03    0.56193E-04   -0.12276E-03   536   0.721E-02
   1 F= -.94360115E+03 E0= -.94360115E+03  d E =-.611373E-08

  free  energy   TOTEN  =      -943.60115348 eV
  energy  without entropy=     -943.60115347  energy(sigma->0) =     -943.60115348

 k-point     1 :       0.2300    0.2700   -0.2080
  band No.  band energies     occupation
    327      -0.6412      2.00000
    328      -0.5787      2.00000
    329      -0.3044      2.00000
    330       0.2080      2.00000
    331       0.7748      2.00000
    332       2.0055      2.00000
    333       2.1610      0.00000
    334       2.2108      0.00000
    335       2.2539      0.00000
    336       2.2679      0.00000
    337       2.3114      0.00000
    338       2.3714      0.00000
```

This single point took 3 min of wall time on 16 CPU cores. Its potentials at the atoms were these, and are compared with those of the old charge's relaxed cell. Its atoms are O 1 to 61, Ca 62 to 65, Ti 66 to 73 and V 74 to 89.

```
       1 -78.0877       2 -77.7278       3 -77.8923       4 -78.3892       5 -77.4976
       6 -78.0815       7 -77.6425       8 -78.3769       9 -77.9344      10 -77.9792
      11 -77.7998      12 -77.0596      13 -77.9596      14 -77.9921      15 -77.8523
      16 -78.0611      17 -77.8950      18 -77.8684      19 -78.3029      20 -78.1457
      21 -78.0958      22 -77.7015      23 -78.3955      24 -77.8616      25 -77.9075
      26 -77.9959      27 -77.8507      28 -78.0122      29 -78.0810      30 -77.6967
      31 -78.0518      32 -77.6729      33 -76.3587      34 -78.2224      35 -78.1491
      36 -78.1063      37 -77.8307      38 -78.3361      39 -77.7381      40 -77.8559
      41 -77.9679      42 -77.9308      43 -77.9619      44 -78.0657      45 -77.8068
      46 -77.8784      47 -77.7837      48 -77.8340      49 -78.1573      50 -78.1043
      51 -77.5366      52 -77.6474      53 -77.0635      54 -77.7328      55 -77.2632
      56 -78.0315      57 -77.8373      58 -78.0908      59 -77.0601      60 -77.7827
      61 -75.2851      62 -50.8312      63 -50.2681      64 -50.6299      65 -50.7346
      66 -61.5818      67 -61.6035      68 -61.7714      69 -61.7851      70 -61.8482
      71 -61.8151      72 -61.6368      73 -61.6075      74 -58.3725      75 -58.5870
      76 -58.4007      77 -58.6109      78 -58.4263      79 -58.4737      80 -58.1845
      81 -58.5799      82 -58.3829      83 -58.4876      84 -58.2997      85 -58.5695
      86 -57.0592      87 -58.3997      88 -58.2736      89 -57.5058
```

Here p = 0.755, and C = −0.065 V with a scatter of 0.053 V, so the correction is 0.037 − 0.4404 × (−0.245)² + 0.4404 × (−1.245)² − (−1.245)(−0.065) − (−1)(−0.071) = +0.541 eV. Charge −2 then relaxes by (−943.6011 + (0.541)) − (−944.6714 + (0.185)) = 1.43 eV.

The level is the difference of the two formation energies, 6.39 − (3.92) = 2.47 eV above the valence band. Charge −1 is never the lowest, so it is metastable. No band shape: the two structures differ by up to 1.7 Å, by a rebuilding or a change of site, so absorption and emission needn't belong to one cycle.

| The carrier comes from or goes to the | Zero-phonon line (eV) | Absorption (eV) | Emission (eV) | Width at 300 K (eV) |
|---|---|---|---|---|
| conduction band | 3.82 − 2.47 = 1.35 | 1.35 + 1.46 = 2.80 ± 0.10 | 1.35 − 1.43 = −0.08 ± 0.08 (so no light) |  |
| valence band | 2.47 | 2.47 + 1.43 = 3.90 ± 0.08 | 2.47 − 1.46 = 1.02 ± 0.10 |  |

### The Ti-on-V antisite (0/−1)

Among the native defects, the two relaxed states gave these values.

| State | E_defect − E_perfect (eV) | Far atoms' constant (V) | E_corr (eV) | E_f against the pure elements, at E_F = 0 (eV) |
|---|---|---|---|---|
| Ti-on-V antisite at 0 | 1.830 | 0.000 | 0.000 | 0.71 |
| Ti-on-V antisite at −1 | 1.268 | −0.077 | 0.031 | 1.52 |

At charge 0, with the atoms of charge −1, VASP ended with these iterations and levels, in eV.

```
       N       E                     dE             d eps       ncg     rms          rms(c)
...
DAV:  17    -0.940549591295E+03    0.29438E-02   -0.60315E-02  1840   0.572E-01    0.450E-01
DAV:  18    -0.940548840550E+03    0.75074E-03   -0.14010E-02  1824   0.274E-01    0.319E-01
DAV:  19    -0.940548332151E+03    0.50840E-03   -0.13871E-02  1712   0.252E-01    0.188E-01
DAV:  20    -0.940548698371E+03   -0.36622E-03   -0.40929E-03  1648   0.140E-01    0.173E-01
DAV:  21    -0.940548434567E+03    0.26380E-03   -0.13882E-03  1336   0.910E-02    0.101E-01
DAV:  22    -0.940548369519E+03    0.65048E-04   -0.78784E-04  1096   0.631E-02
   1 F= -.94054837E+03 E0= -.94054783E+03  d E =-.107588E-02  mag=     1.0000

  free  energy   TOTEN  =      -940.54836952 eV
  energy  without entropy=     -940.54729364  energy(sigma->0) =     -940.54783158

 spin component 1
 k-point     1 :       0.2300    0.2700   -0.2080
  band No.  band energies     occupation
    323      -0.9849      1.00000
    324      -0.9566      1.00000
    325      -0.9056      1.00000
    326      -0.8854      1.00000
    327      -0.8730      1.00000
    328      -0.8412      1.00000
    329       2.1869      0.00000
    330       2.2325      0.00000
    331       2.2592      0.00000
    332       2.3114      0.00000
    333       2.3413      0.00000
    334       2.3767      0.00000
 spin component 2
 k-point     1 :       0.2300    0.2700   -0.2080
  band No.  band energies     occupation
    322      -0.9384      1.00000
    323      -0.9159      1.00000
    324      -0.8998      1.00000
    325      -0.8350      1.00000
    326      -0.8118      0.99999
    327      -0.7813      0.98493
    328      -0.7199      0.01507
    329       2.1767      0.00000
    330       2.2235      0.00000
    331       2.2500      0.00000
    332       2.3040      0.00000
    333       2.3342      0.00000
```

This single point took 6 min of wall time on 16 CPU cores. Its potentials at the atoms were these, and are compared with those of the old charge's relaxed cell. Its atoms are O 1 to 60, Ca 61 to 64, Ti 65 to 73 and V 74 to 88.

```
       1 -78.0804       2 -77.6995       3 -77.6893       4 -78.2238       5 -78.0962
       6 -78.0776       7 -77.8014       8 -78.2558       9 -77.8962      10 -77.9620
      11 -77.9436      12 -77.7676      13 -78.0405      14 -77.9510      15 -77.7715
      16 -78.0628      17 -77.7335      18 -77.7232      19 -78.2632      20 -78.1242
      21 -78.1086      22 -77.6588      23 -78.2695      24 -77.9449      25 -78.0073
      26 -77.9871      27 -77.7869      28 -77.9893      29 -77.8975      30 -77.8335
      31 -78.0486      32 -77.7640      33 -77.7027      34 -78.2303      35 -78.1287
      36 -78.0502      37 -77.7903      38 -78.2366      39 -77.8921      40 -77.9409
      41 -77.9338      42 -77.6578      43 -77.6503      44 -77.9101      45 -77.7914
      46 -77.7482      47 -77.7370      48 -77.7587      49 -77.9005      50 -78.1034
      51 -78.0911      52 -77.8479      53 -78.2367      54 -77.6018      55 -77.9480
      56 -77.9541      57 -77.7574      58 -78.0187      59 -77.8530      60 -77.8304
      61 -50.5970      62 -50.5890      63 -50.5754      64 -50.5697      65 -61.8194
      66 -61.7934      67 -61.8617      68 -61.6709      69 -61.7667      70 -61.6543
      71 -61.7616      72 -61.6493      73 -60.8532      74 -58.2919      75 -58.5088
      76 -58.2849      77 -58.5532      78 -58.2149      79 -58.5151      80 -58.2885
      81 -58.5680      82 -58.2567      83 -58.4883      84 -58.2819      85 -58.5354
      86 -58.2195      87 -58.2336      88 -58.5352
```

Here p = 0.755, and C = 0.179 V with a scatter of 0.071 V, so the correction is 0.031 − 0.4404 × (−0.245)² + 0.4404 × (0.755)² − (0.755)(0.179) − (+1)(−0.077) = +0.197 eV. Charge 0 then relaxes by (−940.5478 + (0.197)) − (−940.6965 + (0.000)) = 0.35 eV. At these atoms the hole is spread widely enough to count as a band's, so the defect's own relaxation energy may be larger than this.

At charge −1, with the atoms of charge 0, VASP ended with these iterations and levels, in eV.

```
       N       E                     dE             d eps       ncg     rms          rms(c)
...
DAV:   5    -0.940403540413E+03    0.19194E-01   -0.16411E-01   912   0.957E-01    0.704E-01
DAV:   6    -0.940407796477E+03   -0.42561E-02   -0.65953E-02   952   0.580E-01    0.628E-01
DAV:   7    -0.940406925926E+03    0.87055E-03   -0.18688E-02   920   0.369E-01    0.410E-01
DAV:   8    -0.940406105721E+03    0.82020E-03   -0.91786E-03   880   0.225E-01    0.220E-01
DAV:   9    -0.940406009130E+03    0.96591E-04   -0.43587E-03   816   0.151E-01    0.664E-02
DAV:  10    -0.940405914862E+03    0.94268E-04   -0.25631E-04   392   0.561E-02
   1 F= -.94040591E+03 E0= -.94040591E+03  d E =-.601709E-26

  free  energy   TOTEN  =      -940.40591486 eV
  energy  without entropy=     -940.40591486  energy(sigma->0) =     -940.40591486

 k-point     1 :       0.2300    0.2700   -0.2080
  band No.  band energies     occupation
    323      -0.8850      2.00000
    324      -0.8363      2.00000
    325      -0.7904      2.00000
    326      -0.7479      2.00000
    327      -0.0232      2.00000
    328       0.4571      2.00000
    329       2.1308      0.00000
    330       2.1800      0.00000
    331       2.2231      0.00000
    332       2.2794      0.00000
    333       2.3333      0.00000
    334       2.3933      0.00000
```

This single point took 3 min of wall time on 16 CPU cores. Its potentials at the atoms were these, and are compared with those of the old charge's relaxed cell. Its atoms are O 1 to 60, Ca 61 to 64, Ti 65 to 73 and V 74 to 88.

```
       1 -78.0135       2 -77.5537       3 -77.8171       4 -78.1999       5 -77.9475
       6 -78.1670       7 -77.8168       8 -78.3897       9 -77.7987      10 -77.9686
      11 -78.0856      12 -77.7634      13 -78.1544      14 -78.0593      15 -77.8074
      16 -78.1525      17 -77.7352      18 -77.7162      19 -78.4239      20 -78.1766
      21 -78.1406      22 -77.7320      23 -78.3648      24 -77.9749      25 -77.9354
      26 -78.0639      27 -77.9172      28 -78.1040      29 -78.0174      30 -77.9314
      31 -78.1179      32 -77.8962      33 -77.6486      34 -78.3471      35 -78.1345
      36 -78.0207      37 -77.7231      38 -78.2032      39 -77.9568      40 -77.8619
      41 -77.8219      42 -77.7444      43 -77.4401      44 -77.8802      45 -77.8936
      46 -77.0129      47 -77.8513      48 -77.8863      49 -77.6822      50 -77.8925
      51 -77.5869      52 -76.1192      53 -78.0811      54 -77.2643      55 -77.6920
      56 -77.7897      57 -77.5814      58 -77.8362      59 -77.6512      60 -77.4821
      61 -50.6800      62 -50.6776      63 -50.6974      64 -50.6624      65 -61.8846
      66 -61.8356      67 -61.9177      68 -61.7569      69 -61.7744      70 -61.6447
      71 -61.2867      72 -61.0898      73 -60.5475      74 -58.4187      75 -58.4152
      76 -58.2494      77 -58.6362      78 -58.3507      79 -58.6301      80 -58.4297
      81 -58.6151      82 -58.2307      83 -58.5939      84 -58.3885      85 -58.4628
      86 -58.1381      87 -58.0823      88 -58.2825
```

Here p = 0.000, and C = −0.051 V with a scatter of 0.045 V, so the correction is 0.000 − 0.4404 × (0.000)² + 0.4404 × (−1.000)² − (−1.000)(−0.051) − (−1)(0.000) = +0.389 eV. Charge −1 then relaxes by (−940.4059 + (0.389)) − (−941.2591 + (0.031)) = 1.21 eV.

The level is the difference of the two formation energies, 1.52 − (0.71) = 0.81 eV above the valence band. At charge 0 the hole is on a host O 4.0 Å away. A carrier spread out at the other charge's atoms, so the marked energies may be only bounds, with no band shape.

| The carrier comes from or goes to the | Zero-phonon line (eV) | Absorption (eV) | Emission (eV) | Width at 300 K (eV) |
|---|---|---|---|---|
| conduction band | 3.82 − 0.81 = 3.01 | 3.01 + 0.35 = 3.36 ± 0.08 or more | 3.01 − 1.21 = 1.80 ± 0.05 |  |
| valence band | 0.81 | 0.81 + 1.21 = 2.02 ± 0.05 | 0.81 − 0.35 = 0.46 ± 0.08 or less |  |

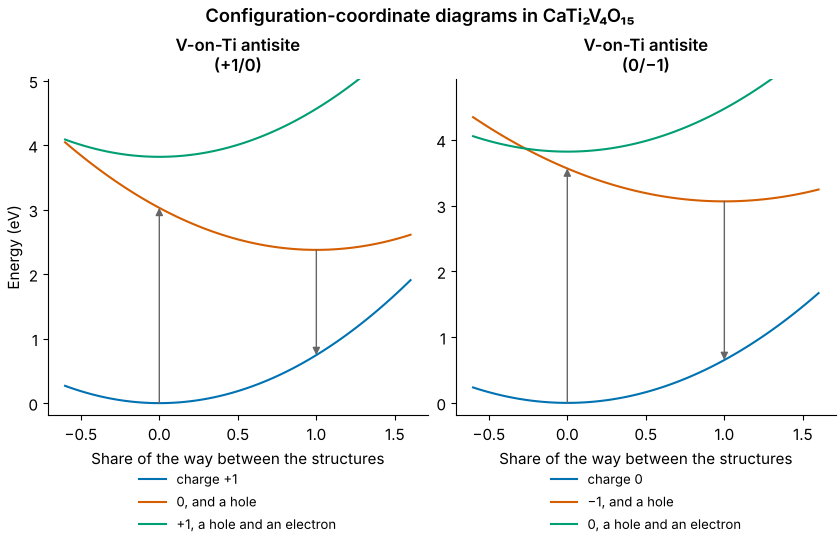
For two transitions that have a band shape, each charge state's energy along the straight line between the two relaxed structures, drawn as a parabola through its two calculated points. The arrow up is absorption of an electron from the valence band into the defect, and any arrow down is emission as a hole is caught. The green curve is the blue one raised by the gap.

### Limits

Only two points fix each parabola, so a large change of structure is described roughly. No transition's strength was calculated, nor the rate at which it would pass without light, so these are where bands would lie and not how bright they would be. An absorption above the gap would be hidden by the crystal's own. The error bars leave out the cell's size and the functional.

### A later check

For the O interstitial (0/−1), at the other charge's atoms, charge 0 lies 0.39 eV higher than the orbitals' levels imply, so a lower state, such as one with other spins, was probably missed, and absorption into it may start that much lower, and emission lie that much higher.
